# Simulated properties of SrCuHg3Au2I12, polymorph S5

The nominal charges in SrCuHg3Au2I12 are Sr +2, Cu +2, Hg +2, Au +1 and I -1. A structure search gave the polymorphs and their orderings their names. “The learned potential” is the interatomic potential of that search. Our DFT code, like VASP, is a plane-wave DFT code. These logs supplement a report on the compound, whose other calculations supply the inputs that aren't derived here.

S5, an ordered state, as relaxed in r²SCAN+rVV10 with no U, in fractional coordinates:
P1; a 4.405, b 16.272, c 21.214, α 105.2, β 94.8, γ 90.2
Sr 0.378 0.560 0.319
Sr 0.982 0.764 0.515
Cu 0.303 0.024 0.187
Cu 0.026 0.161 0.524
Hg 0.753 0.825 0.061
Hg 0.618 0.131 0.827
Hg 0.514 0.368 0.639
Hg 0.806 0.218 0.013
Hg 0.262 0.641 0.886
Hg 0.826 0.493 0.145
Au 0.163 0.092 0.355
Au 0.333 0.779 0.687
Au 0.817 0.901 0.681
Au 0.611 0.500 0.764
I 0.962 0.014 0.441
I 0.540 0.931 0.577
I 0.740 0.047 0.924
I 0.774 0.004 0.115
I 0.248 0.747 0.108
I 0.717 0.303 0.916
I 0.839 0.654 0.238
I 0.291 0.369 0.768
I 0.430 0.766 0.401
I 0.560 0.188 0.596
I 0.284 0.941 0.274
I 0.101 0.121 0.740
I 0.922 0.553 0.431
I 0.982 0.437 0.584
I 0.772 0.569 0.940
I 0.287 0.466 0.060
I 0.330 0.226 0.098
I 0.467 0.815 0.934
I 0.350 0.171 0.270
I 0.124 0.884 0.788
I 0.042 0.242 0.436
I 0.507 0.662 0.590
I 0.854 0.400 0.242
I 0.935 0.634 0.763
Sr has 7 I at 3.25–3.57 Å; Cu has 4 I at 2.56–2.66 Å; Hg has 4 I at 2.77–2.98 Å; Au has 2 or 4 I at 2.58–2.68 Å.
By those neighbours, the Sr polyhedra share edges and faces with one another and form chains; the Cu polyhedra share corners with one another and form chains; the Hg polyhedra share corners and edges with one another and form chains; the Au polyhedra share corners with one another and form isolated groups. All the bonds between cations and anions together form chains and sheets.

A calculation below may use another cell or other axes, or relax the structure again.

## Magnetism of SrCuHg3Au2I12, polymorph S5

These runs look for the magnetic ground state. They fix a Hubbard U, try several fillings of the open shells, and go on to compare spin orders where there are any to compare.

Starting structure, polymorph S5, as r²SCAN+rVV10 relaxed it
atoms  volume (Å³ an atom)
38     38.468

Our DFT code, linear response in r²SCAN+U, polymorph S5, in a first state, with U in = Cu 4.0 eV, cell repeated 2×1×1
Crystal: 76 atoms, lattice volume = 2923.580 Å³
Cu (atom 0 and its equivalents): n₀ = 9.9280, χ₀ = -0.0259 eV⁻¹, χ = -0.0182 eV⁻¹, U = 16.420 eV
Cu (atom 1 and its equivalents): n₀ = 9.9271, χ₀ = -0.0251 eV⁻¹, χ = -0.0177 eV⁻¹, U = 16.786 eV

Mean energy of the shell's filled levels (eV), polymorph S5, and the U at which r²SCAN+U meets HSE06: U in + (HSE06 − at U in) / (at U in + 1 − at U in)
element  measured from                      HSE06  at U in  at U in + 1  U (eV)
Cu       the mean of the filled I p levels  0.539  -0.038   -0.448       2.59

U by element, polymorph S5. The U used comes from the state before the last search, as the mean over that element's sites, and the last column is how far it moves when recalculated in that search's lowest state
element  U used (eV)  from              change (eV)
Cu       2.59         matched to HSE06  no usable value

Occupation-matrix control in r²SCAN+U, polymorph S5, Cu with 10 electrons: 1 of 1 starts converged (the shell has 1 high-spin filling), and the lowest 1 are listed
start                                     above lowest (eV an ion)  gap (eV)  moments (μB)
↑ z2 xz yz x2-y2 xy, ↓ z2 xz yz x2-y2 xy  0.0000                    0.79      Cu +0.00,+0.00

Our DFT code, U-ramping in r²SCAN+U, polymorph S5 (some columns)
ramp step   1: up U = 0.0000 eV  F+E_penalty+E_count = -336684.84477424 eV  (n_scf = 29, accepted)
ramp step   2: up U = 0.2500 eV  F+E_penalty+E_count = -336684.81251209 eV  (n_scf = 12, accepted)
ramp step   3: up U = 0.5000 eV  F+E_penalty+E_count = -336684.78162083 eV  (n_scf = 12, accepted)
ramp step   4: up U = 1.0000 eV  F+E_penalty+E_count = -336684.72369083 eV  (n_scf = 12, accepted)
ramp step   5: up U = 1.5000 eV  F+E_penalty+E_count = -336684.67045212 eV  (n_scf = 12, accepted)
ramp step   6: up U = 2.2500 eV  F+E_penalty+E_count = -336684.59824032 eV  (n_scf = 12, accepted)
ramp step   7: up U = 2.5900 eV  F+E_penalty+E_count = -336684.56814043 eV  (n_scf = 12, accepted)

The routes to the ground state at that U, polymorph S5. Each is named for its start, which the run is free to leave. The fillings tried have the nominal charge's count of electrons, or one within an electron of it. Where none of them beat the state that the search began with, an element's lowest filling is that state's
route                          E (eV)         gap (eV)  moments (μB)
lowest of all                  -336684.56814  0.788     Cu -0.00,-0.00
each element's lowest filling  -336684.56814  0.788     Cu +0.00,+0.00
Our code's search              -336684.56814  0.788     Cu +0.00,+0.00
U-ramping                      -336684.56814  0.788     Cu -0.00,-0.00

### Limits

An order is the lowest only among the collinear ones that were tried, and on the one state of the open shells that they started from. Any temperature is for classical spins with fitted couplings. For an open f shell that isn't half filled, those leave out the shell's large anisotropy, and the temperature is no prediction.

## Thermal expansion and heat capacity of polymorph S5

The phonons here are calculated in the learned interatomic potential that was used for the structure search.

A harmonic crystal doesn't expand. A real one does because its frequencies change with strain, so that straining it can lower the phonons' free energy at the cost of some elastic energy. Two routes are taken. The first expands to first order about the static structure, which gives every direction. The second finds the least of the free energy over several volumes, which also gives the bulk modulus against temperature, but it keeps the static shape of the cell at each volume. Neither includes the change of frequency that the phonons' own amplitudes bring.

### Polymorph S5

The structure (P1, 38 atoms) was taken from DFT and relaxed again in the learned potential, since phonons need a structure at rest in the forces that are used. Its volume went from 38.468 to 37.245 Å³ per atom, a change of −3.2%, and the furthest that an atom moved within the cell was 0.153 Å. The conventional cell is then a = 4.321, b = 16.072 and c = 21.149 Å, with α = 104.7°, β = 94.7° and γ = 90.2°.

The force constants come from moving each of the 38 atoms of the primitive cell by ±0.02 Å along three axes, in a supercell of 190 atoms whose shortest repeat is 18.3 Å. On a mesh of 20×6×4 wave vectors, which avoids Γ, the frequencies reach 6.28 THz and average 2.42 THz. The lowest is 0.06 THz, so none is imaginary.

The mesh's modes are spread as follows, per atom of the crystal. Each mode is divided among the elements by their shares of its kinetic energy.

| Frequency (THz) | All | Cu | Sr | I | Au | Hg |
| --- | --- | --- | --- | --- | --- | --- |
| 0.00 to 0.21 | 0.0072 | 0.0002 | 0.0002 | 0.0040 | 0.0010 | 0.0019 |
| 0.21 to 0.42 | 0.0465 | 0.0011 | 0.0009 | 0.0236 | 0.0065 | 0.0144 |
| 0.42 to 0.63 | 0.1731 | 0.0033 | 0.0016 | 0.0752 | 0.0216 | 0.0716 |
| 0.63 to 0.84 | 0.2144 | 0.0042 | 0.0032 | 0.1028 | 0.0323 | 0.0719 |
| 0.84 to 1.05 | 0.2249 | 0.0057 | 0.0038 | 0.1243 | 0.0399 | 0.0512 |
| 1.05 to 1.26 | 0.2395 | 0.0095 | 0.0060 | 0.1414 | 0.0374 | 0.0453 |
| 1.26 to 1.47 | 0.2272 | 0.0071 | 0.0110 | 0.1491 | 0.0300 | 0.0300 |
| 1.47 to 1.67 | 0.1647 | 0.0074 | 0.0044 | 0.1181 | 0.0141 | 0.0207 |
| 1.67 to 1.88 | 0.1332 | 0.0061 | 0.0051 | 0.1009 | 0.0110 | 0.0101 |
| 1.88 to 2.09 | 0.1270 | 0.0058 | 0.0036 | 0.0899 | 0.0262 | 0.0015 |
| 2.09 to 2.30 | 0.0976 | 0.0116 | 0.0030 | 0.0698 | 0.0120 | 0.0012 |
| 2.30 to 2.51 | 0.0709 | 0.0003 | 0.0036 | 0.0576 | 0.0079 | 0.0015 |
| 2.51 to 2.72 | 0.0448 | 0.0004 | 0.0011 | 0.0347 | 0.0012 | 0.0074 |
| 2.72 to 2.93 | 0.0088 | 0.0001 | 0.0000 | 0.0073 | 0.0001 | 0.0012 |
| 2.93 to 3.14 | 0.1044 | 0.0038 | 0.0077 | 0.0798 | 0.0005 | 0.0125 |
| 3.14 to 3.35 | 0.1144 | 0.0036 | 0.0192 | 0.0794 | 0.0003 | 0.0118 |
| 3.35 to 3.56 | 0.1523 | 0.0178 | 0.0126 | 0.1095 | 0.0002 | 0.0123 |
| 3.56 to 3.77 | 0.1670 | 0.0148 | 0.0220 | 0.1081 | 0.0002 | 0.0218 |
| 3.77 to 3.98 | 0.1865 | 0.0159 | 0.0100 | 0.1306 | 0.0008 | 0.0292 |
| 3.98 to 4.19 | 0.1171 | 0.0073 | 0.0162 | 0.0718 | 0.0008 | 0.0211 |
| 4.19 to 4.40 | 0.0918 | 0.0062 | 0.0135 | 0.0527 | 0.0001 | 0.0192 |
| 4.40 to 4.61 | 0.0921 | 0.0158 | 0.0071 | 0.0546 | 0.0005 | 0.0141 |
| 4.61 to 4.82 | 0.0630 | 0.0099 | 0.0020 | 0.0492 | 0.0003 | 0.0017 |
| 5.65 to 5.86 | 0.0526 | 0.0002 | 0.0001 | 0.0235 | 0.0287 | 0.0000 |
| 5.86 to 6.07 | 0.0263 | 0.0000 | 0.0000 | 0.0111 | 0.0152 | 0.0000 |
| 6.07 to 6.28 | 0.0526 | 0.0000 | 0.0000 | 0.0256 | 0.0269 | 0.0001 |

#### Heat capacity and entropy

With x = hν/kT, a mode adds k·x²eˣ/(eˣ − 1)² to the heat capacity, k[x/(eˣ − 1) − ln(1 − e⁻ˣ)] to the entropy, and hν/2 + kT ln(1 − e⁻ˣ) to the free energy. These are averaged over the mesh, and given per atom. The mean square frequency is 8.10 THz², which corresponds to a Debye temperature of (h/k)·√(5⟨ν²⟩/3) = 176 K.

| T (K) | Free energy (meV) | Energy (meV) | Entropy (k) | Cv (k) | Cv (J/(g K)) |
| --- | --- | --- | --- | --- | --- |
| 0 | 14.99 | 14.99 | 0.0000 | 0.0000 | 0.0000 |
| 30 | 13.99 | 16.60 | 1.0094 | 1.3410 | 0.0794 |
| 40 | 12.93 | 17.91 | 1.4442 | 1.6850 | 0.0997 |
| 50 | 11.51 | 19.49 | 1.8505 | 1.9556 | 0.1157 |
| 75 | 6.54 | 24.22 | 2.7348 | 2.3872 | 0.1413 |
| 100 | −0.15 | 29.62 | 3.4555 | 2.6108 | 0.1545 |
| 125 | −8.26 | 35.39 | 4.0527 | 2.7348 | 0.1618 |
| 150 | −17.55 | 41.37 | 4.5584 | 2.8090 | 0.1662 |
| 200 | −39.03 | 53.67 | 5.3789 | 2.8882 | 0.1709 |
| 250 | −63.66 | 66.20 | 6.0280 | 2.9269 | 0.1732 |
| 300 | −90.82 | 78.87 | 6.5637 | 2.9485 | 0.1745 |
| 350 | −120.10 | 91.60 | 7.0193 | 2.9618 | 0.1753 |
| 400 | −151.22 | 104.38 | 7.4154 | 2.9704 | 0.1758 |
| 450 | −183.94 | 117.19 | 7.7656 | 2.9764 | 0.1761 |
| 500 | −218.09 | 130.03 | 8.0794 | 2.9807 | 0.1764 |
| 600 | −290.12 | 155.74 | 8.6234 | 2.9863 | 0.1767 |
| 700 | −366.47 | 181.49 | 9.0840 | 2.9897 | 0.1769 |
| 800 | −446.51 | 207.27 | 9.4834 | 2.9920 | 0.1770 |
| 900 | −529.78 | 233.05 | 9.8359 | 2.9935 | 0.1771 |
| 1000 | −615.92 | 258.86 | 10.1514 | 2.9946 | 0.1772 |

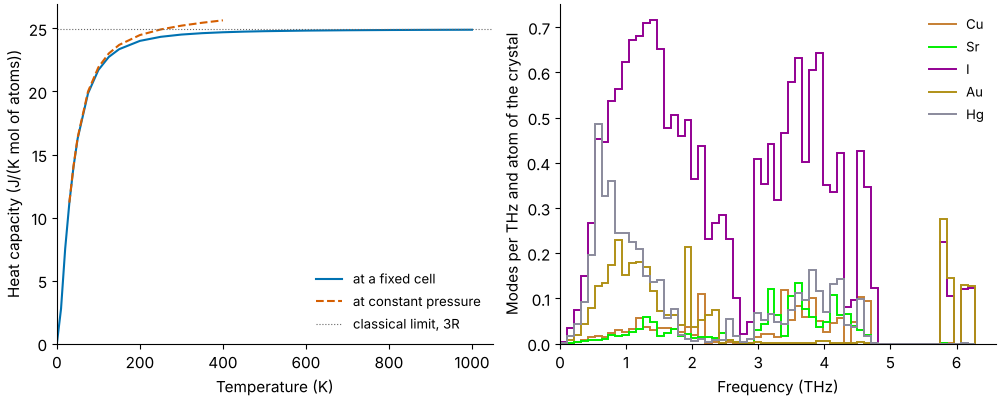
The lattice's heat capacity in S5 (left), and the density of the phonons from which it comes, divided among the elements by their shares of each mode's kinetic energy (right). The curve at constant pressure ends before the strain from warming passes 1.7% in the mean or 3% in one direction.

#### Stiffness

The cell was strained by ±0.6% in each of the six Voigt directions, with shears as engineering strains, and its atoms were relaxed each time. x, y and z are the Cartesian axes in which the conventional cell's unit vectors are a = (1.000, 0.000, 0.000), b = (−0.004, 1.000, 0.000), c = (−0.082, −0.254, 0.964). Stresses are in GPa, and positive in tension.

| Strain | xx | yy | zz | yz | xz | xy | Energy (meV/atom) | Largest shift (Å) |
| --- | --- | --- | --- | --- | --- | --- | --- | --- |
| +xx | 0.185 | 0.032 | 0.048 | −0.005 | 0.003 | 0.001 | 0.130 | 0.019 |
| −xx | −0.192 | −0.033 | −0.050 | 0.005 | −0.005 | −0.001 | 0.133 | 0.020 |
| +yy | 0.031 | 0.097 | 0.043 | −0.004 | 0.001 | 0.005 | 0.069 | 0.035 |
| −yy | −0.033 | −0.105 | −0.043 | 0.004 | −0.002 | −0.006 | 0.072 | 0.039 |
| +zz | 0.044 | 0.039 | 0.102 | −0.001 | 0.015 | −0.004 | 0.069 | 0.070 |
| −zz | −0.051 | −0.044 | −0.115 | 0.001 | −0.013 | 0.004 | 0.079 | 0.060 |
| +yz | −0.005 | −0.004 | −0.001 | 0.033 | 0.000 | −0.001 | 0.023 | 0.021 |
| −yz | 0.005 | 0.004 | −0.001 | −0.032 | 0.000 | 0.001 | 0.023 | 0.019 |
| +xz | 0.004 | 0.002 | 0.013 | 0.000 | 0.029 | 0.003 | 0.020 | 0.041 |
| −xz | −0.004 | −0.001 | −0.012 | 0.001 | −0.030 | −0.003 | 0.022 | 0.040 |
| +xy | 0.001 | 0.005 | −0.005 | −0.001 | 0.003 | 0.014 | 0.010 | 0.027 |
| −xy | −0.001 | −0.006 | 0.003 | 0.001 | −0.003 | −0.014 | 0.010 | 0.028 |

Each column of the stiffness is the difference between two such stresses over 0.012. So C₁₁ = (0.185 − (−0.192))/0.012 = 31.5 GPa. Making the matrix symmetric and giving it the relaxed structure's symmetry changes no entry by more than 0.2 GPa.

| C (GPa) | xx | yy | zz | yz | xz | xy |
| --- | --- | --- | --- | --- | --- | --- |
| xx | 31.5 | 5.4 | 8.0 | −0.8 | 0.7 | 0.2 |
| yy | 5.4 | 16.8 | 7.0 | −0.7 | 0.3 | 0.9 |
| zz | 8.0 | 7.0 | 18.1 | 0.0 | 2.2 | −0.7 |
| yz | −0.8 | −0.7 | 0.0 | 5.4 | 0.0 | −0.1 |
| xz | 0.7 | 0.3 | 2.2 | 0.0 | 4.9 | 0.5 |
| xy | 0.2 | 0.9 | −0.7 | −0.1 | 0.5 | 2.4 |

Its least eigenvalue is 2.1 GPa, so it resists every strain. Its inverse is the compliance S, and one over the sum of S's upper left nine entries is the static bulk modulus under even pressure, 10.9 GPa.

#### Grüneisen parameters

The force constants were calculated again in each of the twelve strained cells. A mode with eigenvector e and angular frequency ω then has γᵢ = −⟨e|∂D/∂εᵢ|e⟩/(2ω²) = −∂ln ω/∂εᵢ, where D is the dynamical matrix, and its volume parameter is the mean of γ along x, y and z. The optical modes at Γ are these. Modes within 0.005 THz share their mean. No separate long-range electric term is added to the phonons, so the splitting of longitudinal from transverse optical modes is missing at Γ and rough near it.

| Mode | THz | Mostly | γ xx | γ yy | γ zz | γ volume |
| --- | --- | --- | --- | --- | --- | --- |
| 4 | 0.26 | I 50% | −0.37 | −0.96 | 2.40 | 0.35 |
| 5 | 0.29 | Hg 45% | 0.00 | −3.52 | 6.41 | 0.96 |
| 6 | 0.35 | I 47% | 1.83 | 3.35 | 5.51 | 3.57 |
| 7 | 0.36 | I 50% | 0.57 | 1.13 | 2.58 | 1.43 |
| 8 | 0.39 | I 49% | 1.00 | 2.46 | −2.23 | 0.41 |
| 9 | 0.43 | I 54% | 0.41 | 3.17 | 1.55 | 1.71 |
| 10 | 0.45 | I 49% | 0.88 | 2.28 | 2.75 | 1.97 |
| 11 | 0.47 | I 48% | 0.84 | 2.37 | 2.41 | 1.87 |
| 12 | 0.51 | I 51% | 1.34 | 2.62 | 3.69 | 2.55 |
| 13 | 0.52 | I 56% | 1.76 | 2.07 | 3.13 | 2.32 |
| 14 | 0.53 | Hg 49% | −0.06 | 0.85 | 1.07 | 0.62 |
| 15 | 0.54 | I 45% | 0.85 | 2.65 | 2.00 | 1.83 |
| 16 | 0.56 | Hg 58% | 0.71 | 1.91 | 2.10 | 1.57 |
| 17 | 0.59 | I 67% | 1.40 | −0.51 | 2.24 | 1.04 |
| 18 | 0.61 | I 82% | 1.49 | 0.32 | 2.56 | 1.46 |
| 19 | 0.64 | I 58% | 1.44 | 2.50 | 1.74 | 1.89 |
| 20 | 0.67 | I 58% | 0.94 | 0.49 | 2.72 | 1.38 |
| 21 | 0.71 | I 56% | 0.03 | 1.33 | 2.68 | 1.35 |
| 22 | 0.73 | I 57% | 0.37 | 0.83 | 1.60 | 0.93 |
| 23 | 0.74 | I 54% | 0.14 | 1.42 | 0.91 | 0.82 |
| 24 | 0.76 | I 59% | 1.00 | 1.31 | 3.53 | 1.94 |
| 25 | 0.82 | I 62% | 1.91 | 2.80 | 3.16 | 2.62 |
| 26 | 0.83 | I 58% | 0.95 | 1.51 | 1.59 | 1.35 |
| 27 | 0.86 | I 54% | 0.18 | 1.07 | 1.70 | 0.98 |
| 28 | 0.87 | I 48% | 1.48 | 2.17 | 4.06 | 2.57 |
| 29 | 0.88 | I 55% | 0.52 | 1.16 | 1.98 | 1.22 |
| 30 | 0.91 | I 47% | 1.23 | 1.92 | 1.97 | 1.71 |
| 31 | 0.93 | I 59% | 0.82 | 2.19 | 2.26 | 1.76 |
| 32 | 0.98 | I 52% | 0.92 | 2.69 | 2.20 | 1.94 |
| 33 | 1.01 | I 73% | 0.89 | 1.79 | 3.04 | 1.91 |
| 34 | 1.03 | I 69% | 0.54 | 1.53 | 2.23 | 1.43 |
| 35 | 1.06 | I 75% | −0.84 | 0.89 | 1.22 | 0.42 |
| 36 | 1.13 | I 75% | 0.63 | 1.79 | 1.79 | 1.41 |
| 37 | 1.16 | I 85% | 0.22 | 2.30 | 1.86 | 1.46 |
| 38 | 1.19 | I 63% | 0.31 | 1.43 | 1.17 | 0.97 |
| 39 | 1.21 | I 58% | 0.88 | 1.55 | 1.02 | 1.15 |
| 40 | 1.26 | I 53% | 1.13 | 1.05 | 0.81 | 1.00 |
| 41 | 1.28 | I 67% | 0.45 | 1.32 | 1.15 | 0.97 |
| 42 | 1.32 | I 55% | 0.29 | 0.82 | 0.74 | 0.61 |
| 43 | 1.33 | I 63% | 0.21 | 0.83 | 1.10 | 0.71 |
| 44 | 1.34 | I 74% | 0.81 | 1.47 | 1.21 | 1.16 |
| 45 | 1.35 | I 65% | 0.42 | 1.16 | 1.03 | 0.87 |
| 46 | 1.37 | I 55% | 0.92 | 0.93 | 0.31 | 0.72 |
| 47 | 1.38 | I 84% | 0.46 | 1.12 | 2.00 | 1.19 |
| 48 | 1.44 | I 70% | 0.49 | 2.82 | 0.77 | 1.36 |
| 49 | 1.45 | I 88% | −0.22 | 1.51 | 2.63 | 1.31 |
| 50 | 1.50 | I 75% | 0.26 | 1.68 | 0.96 | 0.97 |
| 51 | 1.55 | I 74% | 0.30 | 2.14 | 0.41 | 0.95 |
| 52 | 1.60 | I 77% | 1.16 | 1.72 | 1.07 | 1.32 |
| 53 | 1.63 | I 48% | 0.45 | 2.44 | 2.79 | 1.89 |
| 54 | 1.71 | I 78% | 0.75 | 1.65 | 0.97 | 1.12 |
| 55 | 1.75 | I 88% | 0.64 | 3.41 | 0.39 | 1.48 |
| 56 | 1.77 | I 66% | 0.35 | 1.09 | 1.25 | 0.90 |
| 57 | 1.84 | I 92% | 0.90 | 0.55 | 1.29 | 0.91 |
| 58 | 1.90 | Au 52% | 1.02 | 1.18 | 0.92 | 1.04 |
| 59 | 1.93 | I 65% | 0.83 | 1.09 | 0.63 | 0.85 |
| 60 | 1.98 | I 64% | 0.51 | 0.36 | 0.93 | 0.60 |
| 61 | 2.04 | I 91% | 0.51 | 0.77 | 0.61 | 0.63 |
| 62 | 2.15 | I 48% | 0.15 | 0.05 | 0.33 | 0.18 |
| 63 | 2.21 | I 91% | 0.69 | 0.68 | 0.48 | 0.62 |
| 64 | 2.24 | Au 56% | −0.05 | 0.10 | 0.14 | 0.06 |
| 65 | 2.39 | I 84% | 0.38 | 0.38 | −1.64 | −0.29 |
| 66 | 2.51 | I 68% | 0.17 | 0.19 | −1.16 | −0.27 |
| 67 | 2.57 | I 93% | 1.03 | 0.97 | 0.47 | 0.83 |
| 68 | 2.64 | I 89% | 1.26 | 0.74 | 0.99 | 0.99 |
| 69 | 2.89 | I 78% | 0.62 | 0.09 | 0.82 | 0.51 |
| 70 | 2.97 | I 78% | 0.40 | 0.26 | 0.75 | 0.47 |
| 71 | 3.00 | I 80% | 0.59 | 0.76 | 0.22 | 0.53 |
| 72 | 3.03 | I 80% | 0.77 | 0.01 | 1.01 | 0.59 |
| 73 | 3.04 | I 78% | 0.38 | 0.34 | 0.45 | 0.39 |
| 74 | 3.11 | I 81% | 0.27 | 0.14 | 1.01 | 0.47 |
| 75 | 3.16 | I 77% | 0.85 | 0.27 | 0.29 | 0.47 |
| 76 | 3.23 | I 62% | 0.81 | 0.59 | 1.00 | 0.80 |
| 77 | 3.25 | I 84% | 0.40 | 0.32 | 0.91 | 0.54 |
| 78 | 3.30 | I 54% | 0.62 | 0.53 | 1.43 | 0.86 |
| 79 | 3.31 | I 52% | 0.70 | 0.57 | 1.18 | 0.82 |
| 80 | 3.38 | I 51% | 0.90 | −0.17 | 0.79 | 0.51 |
| 81 | 3.40 | I 87% | 0.84 | 0.42 | 0.43 | 0.56 |
| 82 | 3.46 | I 82% | 1.03 | 0.35 | 0.51 | 0.63 |
| 83 | 3.47 | Sr 52% | 1.05 | 0.50 | 1.19 | 0.91 |
| 84 | 3.53 | I 74% | 0.97 | 0.39 | 0.47 | 0.61 |
| 85 | 3.53 | I 56% | 0.91 | 0.52 | 0.35 | 0.59 |
| 86 | 3.55 | I 58% | 1.12 | 0.10 | 0.83 | 0.68 |
| 87 | 3.57 | I 88% | 1.01 | 0.55 | 0.68 | 0.75 |
| 88 | 3.62 | I 63% | 0.68 | 0.41 | 0.12 | 0.40 |
| 89 | 3.62 | I 65% | 0.68 | 0.41 | 0.12 | 0.40 |
| 90 | 3.68 | I 61% | 0.79 | 0.34 | 0.21 | 0.45 |
| 91 | 3.79 | I 56% | 0.89 | 0.37 | 0.77 | 0.68 |
| 92 | 3.82 | I 55% | 0.85 | 0.18 | 0.46 | 0.50 |
| 93 | 3.87 | I 58% | 0.76 | 0.44 | 0.49 | 0.57 |
| 94 | 3.92 | I 85% | 0.25 | 0.17 | 0.73 | 0.38 |
| 95 | 3.93 | I 67% | 0.25 | 0.17 | 0.73 | 0.38 |
| 96 | 3.96 | I 88% | 0.09 | 0.04 | 0.23 | 0.12 |
| 97 | 4.03 | I 60% | 0.47 | 0.71 | −0.26 | 0.31 |
| 98 | 4.13 | I 62% | 0.95 | 0.59 | 0.78 | 0.77 |
| 99 | 4.17 | I 47% | 0.99 | 0.24 | 0.45 | 0.56 |
| 100 | 4.20 | I 50% | 1.05 | 0.43 | 0.35 | 0.61 |
| 101 | 4.23 | I 50% | 1.43 | 0.70 | 0.76 | 0.96 |
| 102 | 4.25 | I 63% | 0.63 | 0.14 | 0.42 | 0.40 |
| 103 | 4.32 | I 49% | 1.06 | 0.28 | 0.55 | 0.63 |
| 104 | 4.49 | I 43% | 1.19 | 0.29 | 0.53 | 0.67 |
| 105 | 4.52 | Cu 41% | 1.16 | 0.22 | 0.56 | 0.65 |
| 106 | 4.54 | I 62% | 0.90 | 0.52 | 0.40 | 0.61 |
| 107 | 4.59 | I 87% | 0.29 | 0.60 | −0.29 | 0.20 |
| 108 | 4.71 | I 61% | 0.77 | 0.15 | 0.43 | 0.45 |
| 109 | 4.74 | I 98% | 0.09 | 0.13 | 0.55 | 0.26 |
| 110 | 5.76 | Au 52% | −0.04 | −0.04 | 0.54 | 0.15 |
| 111 | 5.81 | Au 58% | −0.09 | −0.09 | 0.03 | −0.05 |
| 112 | 5.96 | Au 58% | 0.04 | 0.02 | 0.10 | 0.05 |
| 113 | 6.10 | Au 52% | −0.03 | 0.51 | −0.46 | 0.01 |
| 114 | 6.28 | Au 51% | 0.06 | 0.07 | 0.45 | 0.20 |

Over the whole mesh, with the branches numbered by frequency at each wave vector:

| Branch | Range (THz) | Mean γ | Its standard deviation | Heat capacity at 300 K (k) | Mostly |
| --- | --- | --- | --- | --- | --- |
| 1 | 0.06 to 0.54 | 1.32 | 1.46 | 0.979 | I 51% |
| 2 | 0.09 to 0.57 | 1.09 | 1.10 | 0.991 | I 45% |
| 3 | 0.14 to 0.59 | 1.21 | 1.10 | 0.999 | I 44% |
| 4 | 0.26 to 0.61 | 1.15 | 0.79 | 0.999 | Hg 46% |
| 5 | 0.29 to 0.63 | 1.04 | 0.75 | 0.999 | Hg 46% |
| 6 | 0.32 to 0.68 | 1.15 | 0.60 | 0.999 | I 43% |
| 7 | 0.34 to 0.72 | 1.09 | 0.46 | 0.999 | I 42% |
| 8 | 0.37 to 0.76 | 1.18 | 0.53 | 0.999 | I 44% |
| 9 | 0.39 to 0.80 | 1.21 | 0.59 | 0.999 | I 44% |
| 10 | 0.44 to 0.82 | 1.10 | 0.63 | 0.999 | I 43% |
| 11 | 0.47 to 0.83 | 1.05 | 0.64 | 0.999 | I 45% |
| 12 | 0.50 to 0.87 | 1.13 | 0.46 | 0.999 | I 45% |
| 13 | 0.52 to 0.89 | 0.97 | 0.50 | 0.999 | I 45% |
| 14 | 0.54 to 0.90 | 0.98 | 0.45 | 0.999 | I 45% |
| 15 | 0.55 to 0.94 | 0.94 | 0.45 | 0.999 | I 53% |
| 16 | 0.57 to 0.96 | 0.98 | 0.49 | 0.999 | I 51% |
| 17 | 0.59 to 1.00 | 0.91 | 0.44 | 0.998 | I 52% |
| 18 | 0.61 to 1.02 | 1.20 | 0.39 | 0.998 | I 63% |
| 19 | 0.63 to 1.04 | 1.24 | 0.37 | 0.998 | I 56% |
| 20 | 0.66 to 1.11 | 1.28 | 0.36 | 0.998 | I 56% |
| 21 | 0.69 to 1.12 | 1.29 | 0.35 | 0.998 | I 52% |
| 22 | 0.71 to 1.13 | 1.32 | 0.36 | 0.998 | I 53% |
| 23 | 0.73 to 1.15 | 1.34 | 0.42 | 0.998 | I 56% |
| 24 | 0.75 to 1.16 | 1.23 | 0.42 | 0.998 | I 52% |
| 25 | 0.78 to 1.18 | 1.33 | 0.35 | 0.998 | I 55% |
| 26 | 0.80 to 1.19 | 1.40 | 0.32 | 0.998 | I 57% |
| 27 | 0.83 to 1.20 | 1.20 | 0.43 | 0.998 | I 57% |
| 28 | 0.85 to 1.23 | 1.12 | 0.34 | 0.997 | I 55% |
| 29 | 0.89 to 1.24 | 1.13 | 0.28 | 0.997 | I 59% |
| 30 | 0.90 to 1.26 | 1.17 | 0.22 | 0.997 | I 60% |
| 31 | 0.93 to 1.29 | 1.20 | 0.35 | 0.997 | I 56% |
| 32 | 0.97 to 1.31 | 1.07 | 0.26 | 0.997 | I 61% |
| 33 | 1.01 to 1.32 | 1.06 | 0.31 | 0.997 | I 66% |
| 34 | 1.01 to 1.37 | 1.21 | 0.29 | 0.997 | I 67% |
| 35 | 1.06 to 1.39 | 1.17 | 0.29 | 0.997 | I 68% |
| 36 | 1.10 to 1.42 | 1.26 | 0.37 | 0.997 | I 72% |
| 37 | 1.13 to 1.44 | 1.11 | 0.23 | 0.996 | I 68% |
| 38 | 1.17 to 1.46 | 1.05 | 0.15 | 0.996 | I 64% |
| 39 | 1.20 to 1.47 | 1.04 | 0.16 | 0.996 | I 59% |
| 40 | 1.24 to 1.51 | 1.17 | 0.32 | 0.996 | I 60% |
| 41 | 1.27 to 1.52 | 0.92 | 0.22 | 0.996 | I 65% |
| 42 | 1.30 to 1.56 | 1.13 | 0.30 | 0.996 | I 67% |
| 43 | 1.31 to 1.57 | 1.12 | 0.22 | 0.996 | I 67% |
| 44 | 1.33 to 1.61 | 1.26 | 0.31 | 0.995 | I 77% |
| 45 | 1.35 to 1.63 | 0.99 | 0.15 | 0.995 | I 70% |
| 46 | 1.38 to 1.71 | 1.03 | 0.15 | 0.995 | I 71% |
| 47 | 1.39 to 1.72 | 1.08 | 0.16 | 0.995 | I 72% |
| 48 | 1.41 to 1.73 | 1.07 | 0.14 | 0.995 | I 72% |
| 49 | 1.45 to 1.76 | 1.23 | 0.21 | 0.994 | I 69% |
| 50 | 1.50 to 1.80 | 1.20 | 0.41 | 0.994 | I 78% |
| 51 | 1.55 to 1.87 | 1.21 | 0.19 | 0.994 | I 82% |
| 52 | 1.58 to 1.90 | 1.42 | 0.14 | 0.993 | I 76% |
| 53 | 1.63 to 1.92 | 1.50 | 0.17 | 0.993 | I 67% |
| 54 | 1.68 to 1.94 | 0.85 | 0.43 | 0.993 | I 70% |
| 55 | 1.75 to 1.97 | 1.14 | 0.18 | 0.993 | I 63% |
| 56 | 1.77 to 1.98 | 1.34 | 0.18 | 0.992 | I 79% |
| 57 | 1.84 to 2.04 | 1.08 | 0.20 | 0.992 | I 73% |
| 58 | 1.90 to 2.12 | 0.71 | 0.23 | 0.991 | I 64% |
| 59 | 1.94 to 2.14 | 0.80 | 0.13 | 0.991 | I 78% |
| 60 | 1.97 to 2.18 | 0.77 | 0.26 | 0.991 | I 80% |
| 61 | 2.04 to 2.19 | 0.51 | 0.33 | 0.990 | I 72% |
| 62 | 2.15 to 2.29 | 0.66 | 0.41 | 0.990 | I 73% |
| 63 | 2.19 to 2.35 | 0.81 | 0.27 | 0.989 | I 86% |
| 64 | 2.24 to 2.39 | 0.25 | 0.24 | 0.989 | I 52% |
| 65 | 2.40 to 2.51 | 0.74 | 0.49 | 0.987 | I 90% |
| 66 | 2.45 to 2.58 | 0.73 | 0.39 | 0.987 | I 87% |
| 67 | 2.54 to 2.63 | −0.58 | 0.55 | 0.986 | I 72% |
| 68 | 2.62 to 2.97 | 0.27 | 0.35 | 0.983 | I 85% |
| 69 | 2.90 to 3.01 | 0.38 | 0.08 | 0.981 | I 82% |
| 70 | 2.97 to 3.12 | 0.63 | 0.12 | 0.981 | I 65% |
| 71 | 3.00 to 3.13 | 0.56 | 0.13 | 0.980 | I 78% |
| 72 | 3.03 to 3.22 | 0.58 | 0.15 | 0.979 | I 70% |
| 73 | 3.05 to 3.25 | 0.60 | 0.12 | 0.979 | I 70% |
| 74 | 3.11 to 3.38 | 0.57 | 0.13 | 0.978 | I 72% |
| 75 | 3.16 to 3.40 | 0.56 | 0.11 | 0.977 | I 77% |
| 76 | 3.23 to 3.44 | 0.69 | 0.15 | 0.976 | I 67% |
| 77 | 3.25 to 3.49 | 0.56 | 0.09 | 0.976 | I 75% |
| 78 | 3.30 to 3.51 | 0.59 | 0.18 | 0.975 | I 72% |
| 79 | 3.32 to 3.53 | 0.62 | 0.09 | 0.975 | I 69% |
| 80 | 3.38 to 3.54 | 0.58 | 0.07 | 0.975 | I 66% |
| 81 | 3.40 to 3.58 | 0.65 | 0.16 | 0.974 | I 71% |
| 82 | 3.46 to 3.61 | 0.66 | 0.04 | 0.974 | I 77% |
| 83 | 3.47 to 3.64 | 0.68 | 0.13 | 0.973 | I 64% |
| 84 | 3.53 to 3.66 | 0.56 | 0.07 | 0.973 | I 67% |
| 85 | 3.53 to 3.70 | 0.58 | 0.08 | 0.972 | I 66% |
| 86 | 3.55 to 3.74 | 0.57 | 0.09 | 0.972 | I 64% |
| 87 | 3.57 to 3.78 | 0.67 | 0.07 | 0.971 | I 65% |
| 88 | 3.60 to 3.80 | 0.50 | 0.10 | 0.971 | I 68% |
| 89 | 3.63 to 3.84 | 0.52 | 0.10 | 0.970 | I 65% |
| 90 | 3.67 to 3.86 | 0.55 | 0.08 | 0.970 | I 64% |
| 91 | 3.78 to 3.87 | 0.66 | 0.08 | 0.969 | I 62% |
| 92 | 3.82 to 3.91 | 0.50 | 0.11 | 0.969 | I 65% |
| 93 | 3.86 to 3.94 | 0.52 | 0.12 | 0.968 | I 64% |
| 94 | 3.89 to 3.97 | 0.41 | 0.17 | 0.968 | I 71% |
| 95 | 3.93 to 3.99 | 0.21 | 0.12 | 0.967 | I 85% |
| 96 | 3.95 to 4.03 | 0.27 | 0.20 | 0.967 | I 82% |
| 97 | 4.02 to 4.07 | 0.50 | 0.18 | 0.966 | I 66% |
| 98 | 4.08 to 4.14 | 0.75 | 0.09 | 0.965 | I 55% |
| 99 | 4.10 to 4.21 | 0.79 | 0.13 | 0.964 | I 53% |
| 100 | 4.13 to 4.24 | 0.72 | 0.13 | 0.963 | I 58% |
| 101 | 4.15 to 4.26 | 0.75 | 0.17 | 0.963 | I 60% |
| 102 | 4.21 to 4.31 | 0.65 | 0.15 | 0.962 | I 62% |
| 103 | 4.24 to 4.37 | 0.70 | 0.07 | 0.962 | I 47% |
| 104 | 4.37 to 4.56 | 0.72 | 0.16 | 0.958 | I 45% |
| 105 | 4.49 to 4.58 | 0.76 | 0.07 | 0.958 | I 49% |
| 106 | 4.51 to 4.61 | 0.66 | 0.16 | 0.957 | I 61% |
| 107 | 4.59 to 4.63 | 0.24 | 0.21 | 0.956 | I 85% |
| 108 | 4.67 to 4.71 | 0.42 | 0.10 | 0.954 | I 73% |
| 109 | 4.69 to 4.74 | 0.36 | 0.15 | 0.954 | I 87% |
| 110 | 5.76 to 5.79 | 0.04 | 0.09 | 0.932 | Au 55% |
| 111 | 5.80 to 5.82 | 0.07 | 0.09 | 0.931 | Au 54% |
| 112 | 5.92 to 5.96 | 0.06 | 0.00 | 0.928 | Au 58% |
| 113 | 6.10 to 6.15 | 0.03 | 0.02 | 0.924 | Au 51% |
| 114 | 6.25 to 6.28 | 0.20 | 0.00 | 0.920 | Au 51% |

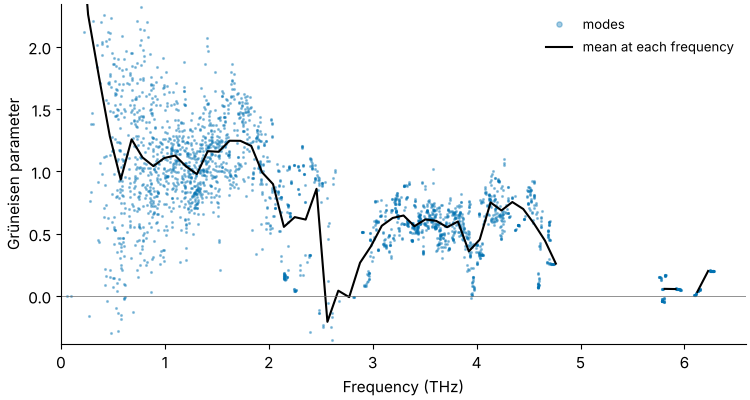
The volume Grüneisen parameters of 2,500 modes of S5 picked at random from the mesh, of which 30 lie outside the plot. A positive one softens as the crystal swells. Modes with a negative one hold 2.5% of the heat capacity at 300 K.

#### Expansion to first order

Warming at a fixed cell builds up a thermal pressure, positive in compression, whose slope with temperature is Σ c·γᵢ/V over the modes, where c is a mode's heat capacity. Letting the cell yield turns that into α = S·Σ c·γ/V. At 300 K, Cv = 2.9485 k per atom and V = 37.245 Å³ per atom, so Cv/V = 1.0930 MPa/K.

| Direction | γ, weighted by heat capacity | Thermal pressure's slope (MPa/K) | α (10⁻⁶/K) |
| --- | --- | --- | --- |
| xx | 0.911 | 0.996 | 17.94 |
| yy | 0.799 | 0.873 | 30.46 |
| zz | 0.811 | 0.886 | 39.44 |
| yz | −0.067 | −0.073 | −7.16 |
| xz | −0.276 | −0.302 | −83.20 |
| xy | −0.019 | −0.021 | 6.12 |

The first three add up to a volume coefficient of 87.8×10⁻⁶/K, and the shears are engineering strains. The tensor's principal values are −14.3, 29.9, 72.2×10⁻⁶/K. Zero-point motion alone swells the static cell by 0.36% in volume. The heat capacity at constant pressure adds T·V·α·C·α, which is 0.0849 k per atom at 300 K.

| T (K) | γ = αBV/Cv | α along a (10⁻⁶/K) | along b | along c | α volume | Volume over the static one (%) | Cp (J/(K mol of atoms)) |
| --- | --- | --- | --- | --- | --- | --- | --- |
| 30 | 1.210 | 6.52 | 19.44 | 36.31 | 55.13 | 0.442 | 11.187 |
| 40 | 1.116 | 9.14 | 22.81 | 39.24 | 63.86 | 0.501 | 14.070 |
| 50 | 1.051 | 11.17 | 24.91 | 41.20 | 69.83 | 0.569 | 16.344 |
| 75 | 0.965 | 14.27 | 27.62 | 43.98 | 78.27 | 0.755 | 19.997 |
| 100 | 0.927 | 15.79 | 28.82 | 45.31 | 82.25 | 0.956 | 21.921 |
| 125 | 0.908 | 16.61 | 29.44 | 46.02 | 84.36 | 1.165 | 23.015 |
| 150 | 0.897 | 17.08 | 29.79 | 46.43 | 85.59 | 1.377 | 23.694 |
| 200 | 0.885 | 17.58 | 30.16 | 46.86 | 86.88 | 1.809 | 24.477 |
| 250 | 0.880 | 17.82 | 30.34 | 47.07 | 87.50 | 2.245 | 24.920 |
| 300 | 0.877 | 17.96 | 30.44 | 47.19 | 87.84 | 2.683 | 25.221 |
| 350 | 0.875 | 18.04 | 30.50 | 47.26 | 88.05 | 3.123 | 25.452 |
| 400 | 0.874 | 18.09 | 30.54 | 47.31 | 88.19 | 3.564 | 25.644 |

Under 30 K the mesh is too coarse for the few modes that count. By 450 K the strain from warming has passed 1.7% in the mean or 3% in one direction, and a theory of first order gives no value.

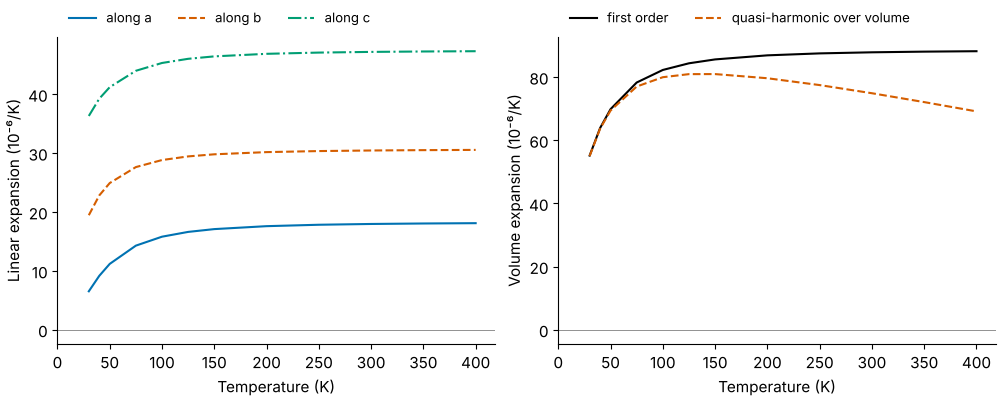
The coefficients of thermal expansion of S5, along the conventional cell's axes to first order (left) and of its volume (right). The first-order curves end before the strain from warming passes 1.7% in the mean or 3% in one direction. The quasi-harmonic curve ends where its least free energy leaves the volumes in the fit, or at 1,000 K.

#### The quasi-harmonic approximation over volume

At each of these volumes the cell's shape and the atoms were relaxed in the static potential, and the phonons were calculated again. Energies are in meV per atom, the static one being measured from the static minimum.

| Change (%) | Volume (Å³/atom) | Static energy | Static pressure (GPa) | Lowest mode (THz) | Mean (THz) | Phonons' free energy at 0 K | 300 K | 600 K | 900 K | In the fit |
| --- | --- | --- | --- | --- | --- | --- | --- | --- | --- | --- |
| −3.5 | 35.942 | 1.77 | 0.466 | 0.07 | 2.479 | 15.38 | −88.08 | −284.70 | −521.65 | yes |
| −2.0 | 36.500 | 0.54 | 0.244 | 0.06 | 2.449 | 15.19 | −89.40 | −287.32 | −525.59 | yes |
| −1.0 | 36.873 | 0.13 | 0.115 | 0.06 | 2.432 | 15.09 | −90.17 | −288.84 | −527.87 | yes |
| 0.0 | 37.245 | 0.00 | 0.000 | 0.06 | 2.417 | 14.99 | −90.82 | −290.13 | −529.78 | yes |
| 1.0 | 37.618 | 0.11 | −0.102 | 0.06 | 2.404 | 14.91 | −91.44 | −291.36 | −531.63 | yes |
| 2.0 | 37.990 | 0.46 | −0.197 | 0.05 | 2.390 | 14.83 | −92.09 | −292.64 | −533.53 | yes |
| 3.5 | 38.549 | 1.37 | −0.319 | 0.04 | 2.371 | 14.71 | −93.00 | −294.42 | −536.17 | yes |
| 5.0 | 39.107 | 2.32 | −0.362 | 0.04 | 2.368 | 14.69 | −93.46 | −295.32 | −537.52 | no |
| 7.0 | 39.852 | 4.31 | −0.488 | 0.03 | 2.347 | 14.56 | −94.50 | −297.36 | −540.55 | no |
| 9.5 | 40.783 | 7.50 | −0.602 | 0.09i | 2.324 | 14.42 | −95.60 | −299.47 | −543.64 | no |

Modes that are imaginary or under 0.1 THz are left out of the sums, and take their entropy with them. So the fit uses the longest run of volumes round the static one in which a real lowest mode keeps a third of its frequency, the share that is left out changes by under 0.05%, the cell relaxed, and the results lie on smooth curves.

The static energy is fitted by a third-order Birch–Murnaghan curve, which gives the calculated pressures within 0.01 GPa, and the phonons' free energy by a parabola, which misses it at 300 K by at most 0.060 meV per atom. Their sum F is least at the equilibrium volume. There B = V·∂²F/∂V², α = (∂s/∂V)/B with s the entropy, and Cp = Cv + T·V·B·α².

| T (K) | Volume (Å³/atom) | B (GPa) | α volume (10⁻⁶/K) | The same to first order | Cp (J/(K mol of atoms)) |
| --- | --- | --- | --- | --- | --- |
| 0 | 37.3853 | 10.9 | 0.0 | 0.0 | 0.000 |
| 50 | 37.4642 | 10.8 | 69.4 | 69.8 | 16.355 |
| 75 | 37.5333 | 10.7 | 77.0 | 78.3 | 19.988 |
| 100 | 37.6076 | 10.7 | 80.0 | 82.3 | 21.888 |
| 125 | 37.6832 | 10.6 | 80.9 | 84.4 | 22.957 |
| 150 | 37.7595 | 10.6 | 80.9 | 85.6 | 23.609 |
| 200 | 37.9113 | 10.6 | 79.6 | 86.9 | 24.330 |
| 250 | 38.0606 | 10.5 | 77.5 | 87.5 | 24.705 |
| 300 | 38.2059 | 10.5 | 74.9 | 87.8 | 24.926 |
| 350 | 38.3467 | 10.6 | 72.1 | 88.1 | 25.069 |
| 400 | 38.4823 | 10.6 | 69.1 | 88.2 | 25.166 |

By 450 K the least free energy has left the volumes in the fit, and no value is given.

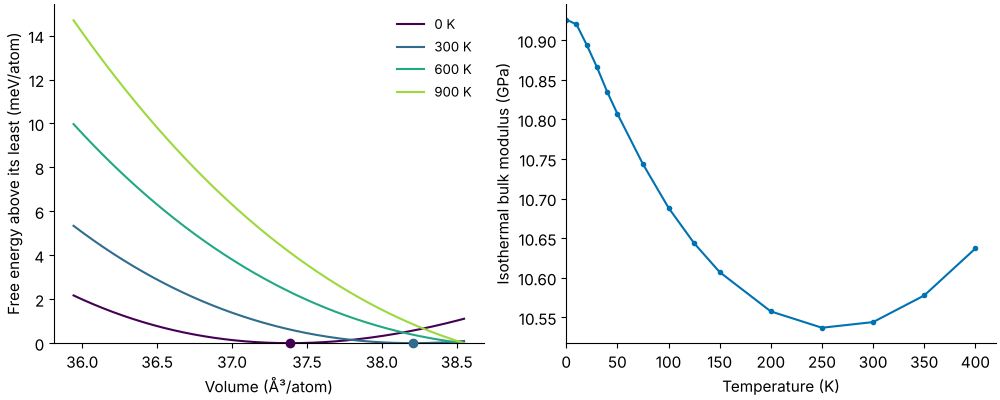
The fitted quasi-harmonic free energy of S5 against volume, each curve measured from its own lowest value, with a dot on each minimum that lies inside the range (left). The bulk modulus is the curvature at the minimum (right).

#### Error bars

The first-order calculation was repeated with a supercell of 152 atoms, a mesh of 14×4×4 and strains of ±1.0%. Its lowest mode is 0.07 THz. At 300 K the two runs give the following.

| Run | α along a (10⁻⁶/K) | along b | along c | α volume | γ = αBV/Cv | Static B (GPa) | Cp (J/(K mol of atoms)) | Entropy (J/(K mol of atoms)) |
| --- | --- | --- | --- | --- | --- | --- | --- | --- |
| Main | 17.96 | 30.44 | 47.19 | 87.84 | 0.88 | 10.91 | 25.22 | 54.57 |
| Repeated | 16.31 | 28.76 | 32.65 | 79.50 | 0.78 | 10.75 | 25.01 | 54.57 |

The fit over volume was repeated without an outer volume.

| Fit | B (GPa) | α volume (10⁻⁶/K) |
| --- | --- | --- |
| All volumes | 10.54 | 74.88 |
| Without the smallest | 9.65 | 85.67 |

| Value | Source | Arithmetic | Change |
| --- | --- | --- | --- |
| Volume expansion, first order (10⁻⁶/K) | supercell, mesh and strain | 79.50 − 87.84 | −8.34 |
| Volume expansion, first order (10⁻⁶/K) | the two theories | 74.88 − 87.84 | −12.96 |
| Volume expansion, quasi-harmonic over volume (10⁻⁶/K) | the two theories | 87.84 − 74.88 | 12.96 |
| Volume expansion, quasi-harmonic over volume (10⁻⁶/K) | the fit's range | 85.67 − 74.88 | 10.79 |
| Grüneisen parameter, αBV/Cv | supercell, mesh and strain | 0.78 − 0.88 | −0.10 |
| Grüneisen parameter, αBV/Cv | the two theories | −12.96 × 0.0100, which is BV/Cv in 10⁶ K | −0.13 |
| Cp (J/(K mol of atoms)) | supercell, mesh and strain | 25.01 − 25.22 | −0.21 |
| Cp (J/(K mol of atoms)) | the expansion's bar | 2 × 15.41/116.40 × 0.71, which is Cp − Cv; 116.40 is the sum of the principal expansions without their signs | 0.19 |
| Vibrational entropy (J/(K mol of atoms)) | supercell, mesh and strain | 54.57 − 54.57 | 0.00 |
| Static bulk modulus (GPa) | supercell, mesh and strain | 10.75 − 10.91 | −0.16 |
| Bulk modulus, quasi-harmonic over volume (GPa) | the fit's range | 9.65 − 10.54 | −0.89 |

A value's bar is the root of the sum of the squares of its changes, and at least one in the last place that is printed.

### The polymorph's values

| At 300 K | Value | Error bar | The bar covers |
| --- | --- | --- | --- |
| Volume expansion, first order (10⁻⁶/K) | 87.8 | ±15.4 | supercell, mesh and strain; the two theories |
| Volume expansion, quasi-harmonic over volume (10⁻⁶/K) | 74.9 | ±16.9 | the two theories; the fit's range |
| Grüneisen parameter, αBV/Cv | 0.88 | ±0.16 | supercell, mesh and strain; the two theories |
| Cp (J/(K mol of atoms)) | 25.22 | ±0.28 | supercell, mesh and strain; the expansion's bar |
| Vibrational entropy (J/(K mol of atoms)) | 54.57 | ±0.01 | supercell, mesh and strain |
| Static bulk modulus (GPa) | 10.9 | ±0.2 | supercell, mesh and strain |
| Bulk modulus, quasi-harmonic over volume (GPa) | 10.5 | ±0.9 | the fit's range |
| Cp (J/(g K)) | 0.179 | ±0.002 | supercell, mesh and strain; the expansion's bar |
| Debye temperature of the hot limit, from the mean square frequency (K) | 176 | not calculated | nothing |

The linear expansion of S5 at 300 K, to first order and in 10⁻⁶/K, is:

| Run | Along a | Along b | Along c | Least principal value | Middle | Greatest |
| --- | --- | --- | --- | --- | --- | --- |
| Main | 18.0 | 30.4 | 47.2 | −14.3 | 29.9 | 72.2 |
| Repeated with other settings | 16.3 | 28.8 | 32.7 | 14.6 | 29.5 | 35.4 |

As a test, six supercells were drawn from the harmonic phonons' own distribution of displacements, with zero-point motion. This is the rms force that the harmonic constants miss in them, as a share of the whole, at the first of 100, 300 and 600 K where it passes 40%. A large share need not shift an element's mean frequency much.

| T (K) | All atoms of S5 | Cu | Sr | I | Au | Hg |
| --- | --- | --- | --- | --- | --- | --- |
| 300 | 39% | 50% | 34% | 36% | 32% | 50% |
| 600 | 54% | 63% | 46% | 47% | 66% | 60% |

No bar covers anharmonicity beyond the quasi-harmonic level or the functional's error. Over all directions, the two runs' linear expansions of S5 differ by up to 50.3 × 10⁻⁶/K, or 58% of the range of the main run's principal values, so the anisotropy isn't resolved. In S5 54% of the rms force at 600 K isn't harmonic, so its values at that temperature and above are rough. For Hg in S5 50% of the rms force isn't harmonic at 300 K, so that element's motion is rough from there. No separate long-range electric term is added to the phonons, so the splitting of longitudinal from transverse optical modes is missing at Γ and rough near it. Values above room temperature assume that the phase survives.

The route over volume fits a parabola to the phonons' free energy and entropy. On the same volumes, other polynomials give:

| T (K) | Fit | Volume expansion (10⁻⁶/K) | Bulk modulus (GPa) |
| --- | --- | --- | --- |
| 300 | Parabola, as above | 74.9 | 10.5 |
| 300 | Cubic | 128.1 | 6.7 |
| 300 | Quartic | 99.7 | 8.5 |

So these quasi-harmonic values hang on the fit's order, which no bar covers. The higher orders also follow the noise more, so they don't replace the parabola's.

## Powder patterns and thermal motion of polymorph S5

DFT here is VASP in r²SCAN+rVV10.

The phonons here are calculated in the learned interatomic potential that was used for the structure search.

A powder pattern is how a laboratory would recognise the phase. The lines' places follow from the cell by Bragg's law, λ = 2d sin θ, and their strengths from the structure factor F = Σ f·exp(−2π² g·U·g)·exp(2πi g·r), summed over the atoms. Here g is the reciprocal vector of length 1/d, r an atom's place, U its tensor of mean square displacements, and f its scattering strength. For X-rays f starts at the atomic number and falls with sin θ/λ, and for neutrons it's a fixed length, which doesn't grow with the atomic number. Both come from standard tables for neutral, natural atoms. The wavelength is set to λ = 1.5406 Å (copper Kα₁) throughout.

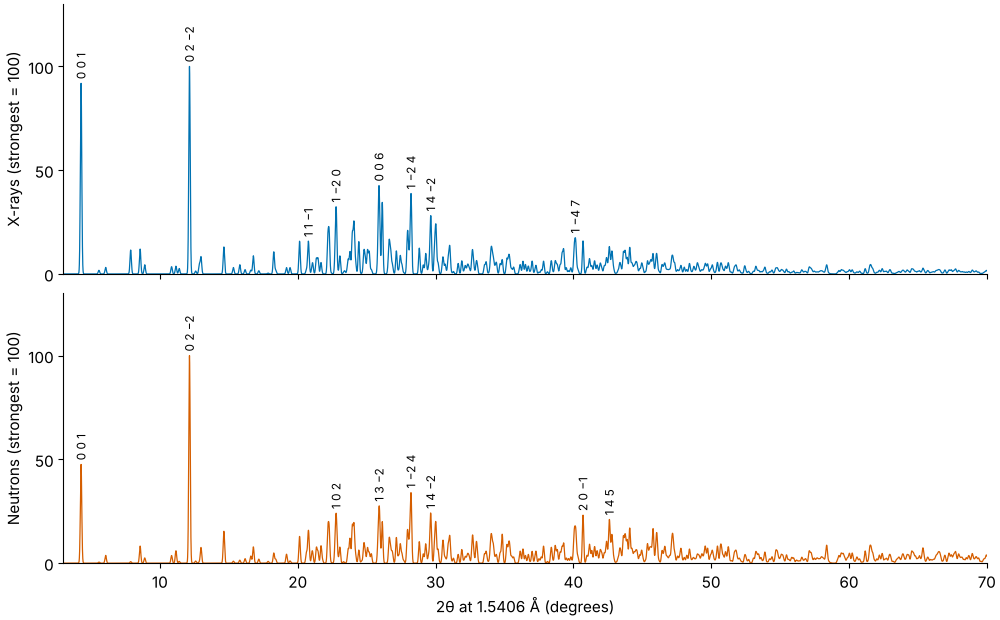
The calculated powder pattern of S5, for X-rays (top) and neutrons (bottom). Lines are given a full width of 0.12°, and some strong peaks are labelled, in the conventional cell of S5, by the reflection that adds the most at their top.

### Polymorph S5

DFT's static cell, in P1, has a = 4.405, b = 16.272 and c = 21.214 Å, with α = 105.2°, β = 94.8° and γ = 90.2°. The thermal strain comes from the learned potential's phonons in twelve strained cells. To first order it is the elastic compliance times Σ E·γ/V, where E is a mode's energy with its zero-point part, γ its Grüneisen tensor and V the volume. At 300 K that gives 0.56%, 0.93% and 1.43% along a, b and c. The cell then has a = 4.430, b = 16.423 and c = 21.519 Å, with α = 105.2°, β = 96.2° and γ = 90.1°, which is 2.7% larger in volume. The fractional coordinates are left as DFT's.

#### Thermal motion

An atom of mass m has U = Σ E·e·e*/(m·ω²), averaged over the mesh's wave vectors and summed over the branches, where E is a mode's energy with its zero-point part and e the atom's part of its eigenvector. These come from the learned potential's harmonic phonons, on a mesh of 20×6×4. A finite mesh misses a little of the longest waves' motion. At 300 K the distinct sites have the following, in Å², with B = 8π²U for the mean.

| Element and Wyckoff letter | x | y | z | Least U | Middle | Greatest | Mean U | B |
| --- | --- | --- | --- | --- | --- | --- | --- | --- |
| Cu a | 0.3030 | 0.0241 | 0.1870 | 0.0323 | 0.0484 | 0.0546 | 0.0451 | 3.56 |
| Cu a | 0.0265 | 0.1609 | 0.5242 | 0.0305 | 0.0450 | 0.0502 | 0.0419 | 3.31 |
| Sr a | 0.3778 | 0.5600 | 0.3192 | 0.0178 | 0.0240 | 0.0344 | 0.0254 | 2.01 |
| Sr a | 0.9823 | 0.7635 | 0.5151 | 0.0181 | 0.0289 | 0.0332 | 0.0267 | 2.11 |
| I a | 0.9617 | 0.0143 | 0.4413 | 0.0265 | 0.0347 | 0.0476 | 0.0363 | 2.86 |
| I a | 0.5400 | 0.9308 | 0.5774 | 0.0258 | 0.0272 | 0.0339 | 0.0290 | 2.29 |
| I a | 0.7404 | 0.0470 | 0.9241 | 0.0277 | 0.0367 | 0.0618 | 0.0421 | 3.32 |
| I a | 0.7735 | 0.0039 | 0.1145 | 0.0295 | 0.0315 | 0.0335 | 0.0315 | 2.48 |
| I a | 0.2478 | 0.7466 | 0.1082 | 0.0282 | 0.0288 | 0.0629 | 0.0400 | 3.16 |
| I a | 0.7167 | 0.3027 | 0.9160 | 0.0296 | 0.0386 | 0.0569 | 0.0417 | 3.29 |
| I a | 0.8392 | 0.6542 | 0.2385 | 0.0252 | 0.0290 | 0.0411 | 0.0318 | 2.51 |
| I a | 0.2911 | 0.3690 | 0.7680 | 0.0277 | 0.0364 | 0.0470 | 0.0370 | 2.92 |
| I a | 0.4301 | 0.7662 | 0.4012 | 0.0234 | 0.0254 | 0.0309 | 0.0266 | 2.10 |
| I a | 0.5598 | 0.1884 | 0.5959 | 0.0251 | 0.0298 | 0.0350 | 0.0299 | 2.36 |
| I a | 0.2838 | 0.9412 | 0.2740 | 0.0277 | 0.0370 | 0.0552 | 0.0399 | 3.15 |
| I a | 0.1013 | 0.1212 | 0.7404 | 0.0257 | 0.0298 | 0.0496 | 0.0350 | 2.77 |
| I a | 0.9216 | 0.5533 | 0.4309 | 0.0215 | 0.0245 | 0.0338 | 0.0266 | 2.10 |
| I a | 0.9821 | 0.4372 | 0.5835 | 0.0276 | 0.0329 | 0.0470 | 0.0358 | 2.83 |
| I a | 0.7720 | 0.5689 | 0.9403 | 0.0259 | 0.0316 | 0.0606 | 0.0394 | 3.11 |
| I a | 0.2873 | 0.4665 | 0.0595 | 0.0246 | 0.0268 | 0.0481 | 0.0331 | 2.62 |
| I a | 0.3299 | 0.2258 | 0.0985 | 0.0253 | 0.0369 | 0.0454 | 0.0359 | 2.83 |
| I a | 0.4670 | 0.8149 | 0.9344 | 0.0265 | 0.0301 | 0.0887 | 0.0484 | 3.82 |
| I a | 0.3496 | 0.1714 | 0.2699 | 0.0254 | 0.0376 | 0.0606 | 0.0412 | 3.25 |
| I a | 0.1236 | 0.8845 | 0.7879 | 0.0233 | 0.0347 | 0.0470 | 0.0350 | 2.76 |
| I a | 0.0422 | 0.2424 | 0.4359 | 0.0273 | 0.0369 | 0.0530 | 0.0390 | 3.08 |
| I a | 0.5066 | 0.6624 | 0.5900 | 0.0250 | 0.0273 | 0.0293 | 0.0272 | 2.15 |
| I a | 0.8540 | 0.4002 | 0.2418 | 0.0266 | 0.0307 | 0.0432 | 0.0335 | 2.65 |
| I a | 0.9351 | 0.6336 | 0.7630 | 0.0264 | 0.0330 | 0.0551 | 0.0381 | 3.01 |
| Au a | 0.1627 | 0.0917 | 0.3553 | 0.0209 | 0.0298 | 0.0360 | 0.0289 | 2.28 |
| Au a | 0.3334 | 0.7794 | 0.6873 | 0.0279 | 0.0360 | 0.0406 | 0.0348 | 2.75 |
| Au a | 0.8166 | 0.9012 | 0.6815 | 0.0270 | 0.0370 | 0.0432 | 0.0357 | 2.82 |
| Au a | 0.6110 | 0.5002 | 0.7638 | 0.0266 | 0.0445 | 0.0568 | 0.0426 | 3.36 |
| Hg a | 0.7527 | 0.8245 | 0.0612 | 0.0322 | 0.0408 | 0.0551 | 0.0427 | 3.37 |
| Hg a | 0.6180 | 0.1313 | 0.8269 | 0.0291 | 0.0580 | 0.0746 | 0.0539 | 4.25 |
| Hg a | 0.5145 | 0.3680 | 0.6389 | 0.0354 | 0.0401 | 0.0448 | 0.0401 | 3.17 |
| Hg a | 0.8065 | 0.2177 | 0.0132 | 0.0282 | 0.0558 | 0.0689 | 0.0509 | 4.02 |
| Hg a | 0.2623 | 0.6411 | 0.8862 | 0.0274 | 0.0447 | 0.0785 | 0.0502 | 3.96 |
| Hg a | 0.8257 | 0.4929 | 0.1455 | 0.0275 | 0.0367 | 0.0836 | 0.0493 | 3.89 |

| T (K) | Mean U of Cu | Mean U of Sr | Mean U of I | Mean U of Au | Mean U of Hg |
| --- | --- | --- | --- | --- | --- |
| 0 | 0.0039 | 0.0025 | 0.0025 | 0.0021 | 0.0025 |
| 100 | 0.0150 | 0.0091 | 0.0121 | 0.0120 | 0.0161 |
| 200 | 0.0292 | 0.0175 | 0.0238 | 0.0237 | 0.0320 |
| 300 | 0.0435 | 0.0261 | 0.0356 | 0.0355 | 0.0479 |
| 400 | 0.0579 | 0.0347 | 0.0474 | 0.0473 | 0.0638 |
| 600 | 0.0867 | 0.0519 | 0.0710 | 0.0709 | 0.0956 |
| 900 | 0.1300 | 0.0778 | 0.1065 | 0.1064 | 0.1434 |

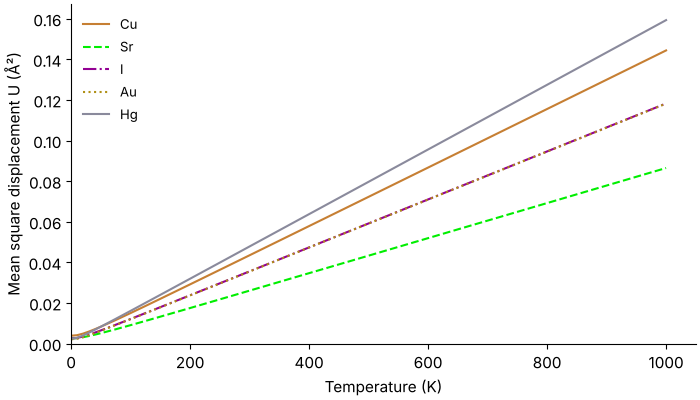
The harmonic mean square displacement along one direction in S5, averaged over directions and over each element's atoms. What remains at 0 K is zero-point motion.

#### The strongest X-ray line, worked through

For 0 2 −2, d = 7.2809 Å, so 2θ = 12.15° and sin θ/λ = 0.0687 per Å. Each element's sum is over its atoms in the calculated cell of 38, and holds their phases and thermal factors.

| Element | f (electrons) | Sum, real part | Imaginary part |
| --- | --- | --- | --- |
| Cu | 28.02 | −0.595 | 0.100 |
| Sr | 35.98 | −1.969 | 0.133 |
| I | 51.02 | 1.360 | −0.126 |
| Au | 77.08 | −2.465 | 1.604 |
| Hg | 78.01 | −4.813 | −0.972 |

Adding f times each sum gives |F| = 585.6 electrons. The line's strength is |F|² times the number of equivalent reflections, 2, times the Lorentz and polarisation factor (1 + cos²2θ)/(sin²θ·cos θ) = 175.7. Neutrons have the same form without the factor 1 + cos²2θ.

#### Lines

From 2θ = 3.1° to 70°, 464 distinct reflections reach 1% of the strongest for X-rays or for neutrons. These are the 150 strongest. Reflections that overlap are listed apart.

| h k l | d (Å) | 2θ (°) | Equivalents | X-ray F (electrons) | X-ray strength (strongest = 100) | Neutron F (fm) | Neutron strength (strongest = 100) |
| --- | --- | --- | --- | --- | --- | --- | --- |
| 0 0 1 | 20.6321 | 4.28 | 2 | 196.6 | 91.8 | 22.2 | 47.6 |
| 0 1 −1 | 14.5618 | 6.06 | 2 | 51.7 | 3.2 | 8.8 | 3.7 |
| 0 1 1 | 11.2111 | 7.88 | 2 | 128.4 | 11.5 | 5.0 | 0.7 |
| 0 0 2 | 10.3161 | 8.56 | 2 | 142.5 | 12.0 | 18.5 | 8.2 |
| 0 1 −2 | 9.9291 | 8.90 | 2 | 89.9 | 4.4 | 10.6 | 2.5 |
| 0 2 −1 | 8.1496 | 10.85 | 2 | 97.8 | 3.5 | 15.6 | 3.7 |
| 0 2 0 | 7.9187 | 11.16 | 2 | 104.0 | 3.7 | 20.5 | 6.0 |
| 0 2 −2 | 7.2809 | 12.15 | 2 | 585.6 | 100.0 | 91.1 | 100.0 |
| 0 0 3 | 6.8774 | 12.86 | 2 | 129.5 | 4.4 | 7.1 | 0.5 |
| 0 2 1 | 6.8141 | 12.98 | 2 | 178.2 | 8.1 | 26.7 | 7.5 |
| 0 2 −3 | 6.0446 | 14.64 | 2 | 255.4 | 13.0 | 43.0 | 15.4 |
| 0 2 2 | 5.6056 | 15.80 | 2 | 161.5 | 4.5 | 14.2 | 1.4 |
| 0 3 0 | 5.2791 | 16.78 | 2 | 239.7 | 8.7 | 35.0 | 7.8 |
| 0 3 −3 | 4.8539 | 18.26 | 2 | 289.5 | 10.6 | 30.0 | 4.9 |
| 0 2 3 | 4.6220 | 19.19 | 2 | 163.0 | 3.0 | 29.7 | 4.3 |
| 1 0 −1 | 4.4071 | 20.13 | 2 | 373.8 | 14.5 | 51.3 | 11.7 |
| 0 3 −4 | 4.3022 | 20.63 | 2 | 135.2 | 1.8 | 33.7 | 4.8 |
| 1 1 −1 | 4.2736 | 20.77 | 2 | 320.2 | 10.0 | 45.0 | 8.5 |
| 0 3 2 | 4.2640 | 20.82 | 2 | 211.3 | 4.3 | 38.3 | 6.1 |
| 1 −1 1 | 4.1569 | 21.36 | 2 | 242.7 | 5.4 | 40.7 | 6.6 |
| 0 2 −5 | 4.1354 | 21.47 | 2 | 280.0 | 7.1 | 36.5 | 5.2 |
| 0 4 −1 | 4.0941 | 21.69 | 2 | 248.4 | 5.5 | 46.2 | 8.2 |
| −1 1 2 | 4.0033 | 22.19 | 2 | 436.5 | 16.2 | 64.1 | 15.2 |
| 1 1 1 | 3.9868 | 22.28 | 2 | 465.6 | 18.2 | 64.6 | 15.3 |
| 1 0 −3 | 3.9116 | 22.71 | 2 | 210.7 | 3.6 | 39.6 | 5.5 |
| 0 4 −3 | 3.9076 | 22.74 | 2 | 276.2 | 6.1 | 31.6 | 3.5 |
| 1 −2 0 | 3.9001 | 22.78 | 2 | 342.1 | 9.4 | 33.6 | 4.0 |
| 1 −1 2 | 3.8996 | 22.79 | 2 | 327.3 | 8.6 | 39.3 | 5.4 |
| 1 0 2 | 3.8950 | 22.81 | 2 | 351.5 | 9.9 | 56.2 | 11.0 |
| 1 −2 1 | 3.8544 | 23.06 | 2 | 272.0 | 5.8 | 39.1 | 5.2 |
| 0 1 5 | 3.7578 | 23.66 | 2 | 298.5 | 6.6 | 44.8 | 6.5 |
| 0 3 3 | 3.7370 | 23.79 | 2 | 378.8 | 10.5 | 60.4 | 11.7 |
| 0 4 1 | 3.7108 | 23.96 | 2 | 506.4 | 18.5 | 73.6 | 17.2 |
| −1 1 3 | 3.6935 | 24.08 | 2 | 499.1 | 17.8 | 66.2 | 13.8 |
| 1 2 −3 | 3.6914 | 24.09 | 2 | 257.5 | 4.7 | 32.6 | 3.4 |
| 1 1 2 | 3.6750 | 24.20 | 2 | 266.8 | 5.0 | 33.9 | 3.6 |
| 0 4 −4 | 3.6405 | 24.43 | 2 | 474.2 | 15.6 | 45.4 | 6.3 |
| 1 1 −4 | 3.5863 | 24.81 | 2 | 386.4 | 10.0 | 53.6 | 8.6 |
| 1 −1 3 | 3.5727 | 24.90 | 2 | 317.0 | 6.7 | 37.3 | 4.1 |
| 1 0 −4 | 3.5502 | 25.06 | 2 | 412.6 | 11.2 | 50.0 | 7.3 |
| 1 0 3 | 3.5329 | 25.19 | 2 | 399.1 | 10.4 | 41.4 | 5.0 |
| 0 2 −6 | 3.5120 | 25.34 | 2 | 180.6 | 2.1 | 39.7 | 4.5 |
| 1 2 −4 | 3.4476 | 25.82 | 2 | 355.3 | 7.8 | 52.6 | 7.6 |
| 1 −2 3 | 3.4392 | 25.89 | 2 | 417.8 | 10.7 | 44.1 | 5.3 |
| 0 0 6 | 3.4387 | 25.89 | 2 | 522.4 | 16.8 | 39.7 | 4.3 |
| 1 −3 1 | 3.4356 | 25.91 | 2 | 289.2 | 5.1 | 49.7 | 6.8 |
| 1 −3 0 | 3.4345 | 25.92 | 2 | 249.1 | 3.8 | 31.7 | 2.8 |
| 1 3 −2 | 3.4312 | 25.95 | 2 | 337.9 | 7.0 | 58.4 | 9.3 |
| 0 4 2 | 3.4070 | 26.13 | 2 | 756.4 | 34.4 | 86.1 | 19.9 |
| 1 3 −3 | 3.3452 | 26.63 | 2 | 393.6 | 9.0 | 44.6 | 5.2 |
| −1 3 1 | 3.3422 | 26.65 | 2 | 274.1 | 4.3 | 43.4 | 4.9 |
| 0 4 −5 | 3.3312 | 26.74 | 2 | 330.7 | 6.3 | 29.7 | 2.3 |
| 0 2 5 | 3.3172 | 26.85 | 2 | 268.9 | 4.1 | 44.1 | 5.0 |
| 0 5 −2 | 3.2815 | 27.15 | 2 | 275.8 | 4.2 | 38.8 | 3.8 |
| 0 3 4 | 3.2807 | 27.16 | 2 | 352.3 | 6.9 | 58.6 | 8.6 |
| 1 1 −5 | 3.2476 | 27.44 | 2 | 398.5 | 8.6 | 60.6 | 9.0 |
| 1 −1 4 | 3.2337 | 27.56 | 2 | 279.3 | 4.2 | 41.9 | 4.3 |
| 0 1 6 | 3.1899 | 27.95 | 2 | 350.7 | 6.4 | 56.9 | 7.7 |
| 1 3 −4 | 3.1865 | 27.98 | 2 | 477.0 | 11.8 | 53.0 | 6.6 |
| 1 0 4 | 3.1778 | 28.06 | 2 | 234.3 | 2.8 | 41.8 | 4.1 |
| 1 2 −5 | 3.1690 | 28.14 | 2 | 365.5 | 6.9 | 59.4 | 8.3 |
| 1 −2 4 | 3.1590 | 28.23 | 2 | 835.0 | 35.6 | 114.1 | 30.3 |
| 0 4 3 | 3.0953 | 28.82 | 2 | 502.7 | 12.4 | 68.1 | 10.4 |
| −1 2 4 | 3.0650 | 29.11 | 2 | 300.7 | 4.3 | 45.0 | 4.4 |
| 1 2 3 | 3.0486 | 29.27 | 2 | 276.8 | 3.6 | 46.8 | 4.8 |
| 0 1 −7 | 3.0464 | 29.29 | 2 | 363.8 | 6.2 | 46.2 | 4.6 |
| 1 −4 1 | 3.0136 | 29.62 | 2 | 326.8 | 4.9 | 43.3 | 4.0 |
| 0 5 1 | 3.0134 | 29.62 | 2 | 408.7 | 7.7 | 67.6 | 9.7 |
| 1 4 −2 | 3.0082 | 29.67 | 2 | 630.0 | 18.2 | 75.6 | 12.1 |
| 1 3 −5 | 2.9840 | 29.92 | 2 | 282.0 | 3.6 | 46.0 | 4.4 |
| 1 4 −1 | 2.9827 | 29.93 | 2 | 377.2 | 6.4 | 37.3 | 2.9 |
| 1 −3 4 | 2.9780 | 29.98 | 2 | 328.3 | 4.8 | 51.5 | 5.5 |
| −1 3 3 | 2.9733 | 30.03 | 2 | 587.5 | 15.5 | 79.3 | 13.0 |
| 1 4 −3 | 2.9707 | 30.06 | 2 | 282.1 | 3.6 | 26.1 | 1.4 |
| 1 3 2 | 2.9588 | 30.18 | 2 | 342.1 | 5.2 | 56.4 | 6.5 |
| 0 3 −7 | 2.9239 | 30.55 | 2 | 376.1 | 6.1 | 66.9 | 9.0 |
| 1 2 −6 | 2.8902 | 30.91 | 2 | 378.2 | 6.0 | 61.3 | 7.4 |
| 1 −2 5 | 2.8799 | 31.03 | 2 | 534.9 | 11.9 | 76.1 | 11.3 |
| 0 5 2 | 2.8254 | 31.64 | 2 | 355.2 | 5.1 | 47.5 | 4.2 |
| 0 4 4 | 2.8028 | 31.90 | 2 | 400.2 | 6.3 | 59.5 | 6.5 |
| 1 4 −5 | 2.7418 | 32.63 | 2 | 314.5 | 3.7 | 39.5 | 2.8 |
| 0 4 −7 | 2.7365 | 32.70 | 2 | 429.1 | 6.9 | 69.2 | 8.4 |
| 0 6 −1 | 2.7101 | 33.03 | 2 | 299.5 | 3.3 | 48.1 | 4.0 |
| 0 2 −8 | 2.6691 | 33.55 | 2 | 340.5 | 4.1 | 50.1 | 4.2 |
| 0 1 −8 | 2.6596 | 33.67 | 2 | 401.7 | 5.6 | 57.1 | 5.4 |
| 1 5 −2 | 2.6347 | 34.00 | 2 | 375.5 | 4.8 | 61.9 | 6.3 |
| 1 2 −7 | 2.6302 | 34.06 | 2 | 418.5 | 6.0 | 63.3 | 6.5 |
| 1 −2 6 | 2.6204 | 34.19 | 2 | 425.1 | 6.1 | 66.8 | 7.2 |
| 1 5 −1 | 2.6032 | 34.42 | 2 | 341.3 | 3.9 | 41.3 | 2.7 |
| 1 −5 3 | 2.5736 | 34.83 | 2 | 306.8 | 3.1 | 61.8 | 6.0 |
| 1 5 −4 | 2.5724 | 34.85 | 2 | 322.1 | 3.4 | 67.6 | 7.2 |
| 0 2 7 | 2.5504 | 35.16 | 2 | 332.5 | 3.5 | 53.6 | 4.4 |
| 1 3 −7 | 2.5478 | 35.20 | 2 | 322.2 | 3.3 | 49.8 | 3.8 |
| −1 3 5 | 2.5359 | 35.37 | 2 | 331.7 | 3.5 | 59.1 | 5.3 |
| 0 4 −8 | 2.4823 | 36.16 | 2 | 333.3 | 3.3 | 55.9 | 4.6 |
| −1 1 7 | 2.4700 | 36.34 | 2 | 455.1 | 6.1 | 68.7 | 6.8 |
| 0 6 −6 | 2.4270 | 37.01 | 2 | 448.7 | 5.7 | 58.2 | 4.8 |
| 1 −4 6 | 2.4096 | 37.29 | 2 | 310.1 | 2.7 | 51.9 | 3.7 |
| 1 5 −6 | 2.3770 | 37.82 | 2 | 323.6 | 2.8 | 52.5 | 3.7 |
| 1 −5 5 | 2.3750 | 37.85 | 2 | 366.1 | 3.6 | 60.4 | 4.9 |
| −1 5 3 | 2.3261 | 38.68 | 2 | 333.0 | 2.9 | 63.9 | 5.3 |
| 1 2 6 | 2.3056 | 39.04 | 2 | 398.2 | 4.0 | 61.9 | 4.9 |
| 1 6 −4 | 2.2978 | 39.17 | 2 | 452.8 | 5.1 | 60.0 | 4.6 |
| −1 4 5 | 2.2905 | 39.30 | 2 | 531.5 | 7.0 | 71.2 | 6.4 |
| 1 4 −8 | 2.2484 | 40.07 | 2 | 624.8 | 9.3 | 93.1 | 10.5 |
| 1 −4 7 | 2.2431 | 40.17 | 2 | 638.9 | 9.7 | 87.7 | 9.3 |
| 2 0 −1 | 2.2150 | 40.70 | 2 | 830.8 | 15.9 | 139.8 | 23.1 |
| 1 2 −9 | 2.1909 | 41.17 | 2 | 396.9 | 3.5 | 68.5 | 5.4 |
| 2 0 1 | 2.1634 | 41.72 | 2 | 373.4 | 3.0 | 62.9 | 4.5 |
| 1 −3 8 | 2.1520 | 41.95 | 2 | 422.4 | 3.8 | 65.2 | 4.8 |
| 0 5 −9 | 2.1465 | 42.06 | 2 | 329.6 | 2.3 | 60.8 | 4.1 |
| −1 4 6 | 2.1297 | 42.41 | 2 | 558.1 | 6.5 | 90.2 | 8.9 |
| 1 4 5 | 2.1203 | 42.60 | 2 | 514.1 | 5.5 | 85.4 | 8.0 |
| 2 2 −3 | 2.1195 | 42.62 | 2 | 293.6 | 1.8 | 63.4 | 4.4 |
| 0 1 −10 | 2.1190 | 42.63 | 2 | 399.2 | 3.3 | 66.4 | 4.8 |
| 1 2 7 | 2.1112 | 42.80 | 2 | 409.6 | 3.5 | 67.5 | 4.9 |
| 1 −4 8 | 2.0853 | 43.36 | 2 | 434.3 | 3.8 | 68.5 | 5.0 |
| −1 6 3 | 2.0733 | 43.62 | 2 | 571.9 | 6.5 | 89.1 | 8.3 |
| 0 4 −10 | 2.0677 | 43.75 | 2 | 496.9 | 4.8 | 64.9 | 4.4 |
| 1 6 2 | 2.0659 | 43.78 | 2 | 386.8 | 2.9 | 67.3 | 4.7 |
| 1 5 4 | 2.0602 | 43.91 | 2 | 451.7 | 4.0 | 73.4 | 5.6 |
| 0 8 −3 | 2.0523 | 44.09 | 2 | 751.6 | 10.9 | 118.6 | 14.4 |
| 0 8 −2 | 2.0471 | 44.21 | 2 | 388.8 | 2.9 | 59.0 | 3.6 |
| 1 7 −1 | 2.0336 | 44.52 | 2 | 471.4 | 4.2 | 63.8 | 4.1 |
| 2 −2 3 | 2.0207 | 44.82 | 2 | 339.5 | 2.1 | 60.0 | 3.6 |
| 0 6 −9 | 2.0149 | 44.95 | 2 | 370.6 | 2.5 | 59.8 | 3.6 |
| −2 1 5 | 1.9968 | 45.38 | 2 | 392.2 | 2.8 | 68.1 | 4.5 |
| 1 −1 9 | 1.9900 | 45.55 | 2 | 349.6 | 2.2 | 65.6 | 4.2 |
| 1 6 −8 | 1.9864 | 45.63 | 2 | 411.6 | 3.0 | 60.9 | 3.6 |
| 1 −7 5 | 1.9804 | 45.78 | 2 | 456.8 | 3.7 | 77.4 | 5.8 |
| 1 7 −6 | 1.9802 | 45.79 | 2 | 423.6 | 3.2 | 76.5 | 5.6 |
| 2 3 −5 | 1.9706 | 46.02 | 2 | 453.7 | 3.6 | 69.7 | 4.6 |
| −2 3 3 | 1.9694 | 46.05 | 2 | 371.6 | 2.4 | 69.7 | 4.6 |
| 1 0 −10 | 1.9540 | 46.43 | 2 | 442.2 | 3.4 | 64.8 | 3.9 |
| 1 0 9 | 1.9462 | 46.63 | 2 | 409.0 | 2.8 | 67.3 | 4.2 |
| 0 3 9 | 1.9248 | 47.18 | 2 | 325.6 | 1.8 | 64.8 | 3.8 |
| 0 1 −11 | 1.9230 | 47.23 | 2 | 476.9 | 3.8 | 82.0 | 6.1 |
| 2 3 2 | 1.9013 | 47.80 | 2 | 471.9 | 3.6 | 81.6 | 5.9 |
| 0 2 10 | 1.8789 | 48.41 | 2 | 472.3 | 3.5 | 70.8 | 4.4 |
| 2 0 5 | 1.8578 | 48.99 | 2 | 530.2 | 4.3 | 59.5 | 3.0 |
| 2 3 3 | 1.8313 | 49.75 | 2 | 387.0 | 2.2 | 69.3 | 4.0 |
| 0 8 −8 | 1.8202 | 50.07 | 2 | 471.3 | 3.2 | 75.4 | 4.7 |
| 0 1 11 | 1.8076 | 50.45 | 2 | 510.8 | 3.7 | 83.9 | 5.7 |
| 2 4 2 | 1.7972 | 50.76 | 2 | 485.8 | 3.3 | 80.5 | 5.2 |
| −2 5 2 | 1.7880 | 51.04 | 2 | 428.0 | 2.5 | 69.0 | 3.8 |
| 2 5 0 | 1.7815 | 51.24 | 2 | 396.4 | 2.2 | 75.3 | 4.5 |
| −2 4 6 | 1.6739 | 54.80 | 2 | 418.4 | 2.1 | 72.8 | 3.8 |
| 0 7 8 | 1.5137 | 61.18 | 2 | 401.3 | 1.5 | 77.2 | 3.6 |
| 2 −8 2 | 1.5068 | 61.49 | 2 | 425.8 | 1.6 | 78.1 | 3.6 |
| 2 8 −4 | 1.5041 | 61.61 | 2 | 517.6 | 2.4 | 91.4 | 5.0 |

### Limits

As a test, six supercells were drawn from the harmonic phonons' own distribution of displacements, with zero-point motion. This is the rms force that the harmonic constants miss in them, as a share of the whole, at the first of 100, 300 and 600 K where it passes 40%. A large share need not shift an element's mean frequency much.

| T (K) | All atoms of S5 | Cu | Sr | I | Au | Hg |
| --- | --- | --- | --- | --- | --- | --- |
| 300 | 39% | 50% | 34% | 36% | 32% | 50% |
| 600 | 54% | 63% | 46% | 47% | 66% | 60% |

Texture, absorption, anomalous scattering and diffuse scattering are left out. Neutrons are strongly absorbed by natural Hg, and that absorption is left out. In S5 54% of the rms force at 600 K isn't harmonic, so its values at that temperature and above are rough. For Hg in S5 50% of the rms force isn't harmonic at 300 K, so that element's motion is rough from there. No separate long-range electric term is added to the phonons, so the splitting of longitudinal from transverse optical modes is missing at Γ and rough near it.
